# Simulated properties of Fr5Hg, polymorph S555

Fr5Hg is treated as an alloy, with no charges. A structure search gave the polymorphs and their orderings their names. PET-MAD and PET-OMat are open learned potentials, and are named wherever they're used. These logs supplement a report on the compound, whose other calculations supply the inputs that aren't derived here.

S555, an ordered state, as relaxed in r²SCAN+rVV10 with no U, in fractional coordinates:
P1; a 8.662, b 14.172, c 18.050, α 69.2, β 89.9, γ 89.7
Fr 0.497 0.226 0.248
Fr 0.004 0.722 0.249
Fr 0.502 0.790 0.804
Fr 0.998 0.293 0.809
Fr 0.497 0.619 0.105
Fr 0.992 0.118 0.111
Fr 0.506 0.383 0.918
Fr 0.002 0.892 0.919
Fr 0.503 0.487 0.393
Fr 0.994 0.982 0.397
Fr 0.503 0.579 0.612
Fr 0.001 0.080 0.615
Fr 0.501 0.842 0.303
Fr 0.998 0.342 0.304
Fr 0.502 0.198 0.670
Fr 0.003 0.697 0.667
Fr 0.004 0.436 0.521
Fr 0.496 0.941 0.521
Fr 0.004 0.514 0.999
Fr 0.494 0.014 0.003
Hg 0.829 0.708 0.457
Hg 0.671 0.211 0.458
Hg 0.175 0.710 0.456
Hg 0.326 0.216 0.460
Fr has 2 to 8 neighbours at 3.90–5.18 Å (uncounted ones from 4.59); Hg has 7 or 8 neighbours at 3.00–4.67 Å (uncounted ones from 4.70).

A calculation below may use another cell or other axes, or relax the structure again.

## Thermal expansion and heat capacity of polymorph S555

The potential here is PET-MAD (pet-mad-s v1.6.0), an open one that learned r²SCAN and covers these elements. It has no spin–orbit coupling, and no bar covers that. Fr is given a mass of 223.02, and the heat and damage of radioactive decay are left out.

### Polymorph S555

The structure (P1, 24 atoms) was taken from DFT and relaxed again in PET-MAD, since phonons need a structure at rest in the forces that are used. Its volume went from 86.304 to 99.584 Å³ per atom, a change of 15.4%, and the furthest that an atom moved within the cell was 0.574 Å. The conventional cell is then a = 8.904, b = 15.801 and c = 18.461 Å, with α = 67.0°, β = 90.1° and γ = 90.1°.

The force constants come from moving each of the 12 atoms of the primitive cell by ±0.02 Å along three axes, in a supercell of 72 atoms whose shortest repeat is 18.1 Å. On a mesh of 14×14×6 wave vectors, which avoids Γ, the frequencies reach 2.57 THz and average 1.19 THz. As interpolated, the lowest is imaginary, at 0.23i THz, and the 0.46% of the modes that are imaginary or under 0.1 THz are left out of every sum.

The softest interpolated modes were calculated again in supercells that hold their wave vectors, which are given in the primitive cell's reciprocal axes.

| q | Atoms in the supercell | Lowest mode as interpolated (THz) | Calculated directly (THz) |
| --- | --- | --- | --- |
| (−2/19, 1/19, −5/19) | 228 | 0.24i | 0.22 |
| (1/8, 0, 1/4) | 96 | 0.21i | 0.21 |

The harmonic modes give the following.

| T (K) | Heat capacity at a fixed cell (J/(K mol of atoms)) | Vibrational entropy (J/(K mol of atoms)) |
| --- | --- | --- |
| 50 | 21.90 | 25.98 |
| 100 | 24.02 | 42.04 |
| 150 | 24.46 | 51.88 |
| 200 | 24.62 | 58.94 |
| 250 | 24.69 | 64.45 |
| 300 | 24.74 | 68.95 |
| 350 | 24.76 | 72.77 |
| 400 | 24.78 | 76.08 |
| 450 | 24.79 | 79.00 |
| 500 | 24.79 | 81.61 |
| 600 | 24.80 | 86.13 |
| 700 | 24.81 | 89.95 |
| 800 | 24.81 | 93.27 |
| 900 | 24.82 | 96.19 |
| 1000 | 24.82 | 98.80 |

As a test, six supercells were drawn from the harmonic phonons' own distribution of displacements, with zero-point motion. This is the rms force that the harmonic constants miss in them, as a share of the whole, at the first of 100, 300 and 600 K where it passes 40%. A large share need not shift an element's mean frequency much.

| T (K) | All atoms of S555 | Hg | Fr |
| --- | --- | --- | --- |
| 100 | 64% | 29% | 80% |

Polymorph S555's thermal expansion couldn't be calculated. To first order, warming to 300 K would strain it by 2.3% in the mean and 5.3% along one direction, and that theory is used only up to 1.7% and 3%. On the 14×14×6 mesh that gives the expansion, which can miss softer modes between its points, its lowest interpolated branch reaches 0.23i THz, and so soft a branch can make the strains from warming far too large. For these phonons DFT's structure of S555 was relaxed afresh in PET-MAD, which changed it by 15.4% in volume and up to 0.57 Å in an atom's place. The phonons are those of the result, which can differ from the search's structure too. With the force constants interpolated between the supercell's own wave vectors, S555 has imaginary modes down to 0.24i THz, which are left out of any sum that meets them. At q = (−2/19, 1/19, −5/19) in the primitive cell's reciprocal axes, interpolation gives 0.24i THz, and a supercell that holds that wave vector gives 0.22 THz. So that mode is an artefact of the interpolation. In S555 64% of the rms force at 100 K isn't harmonic, so its values at that temperature and above are rough. Values above room temperature assume that the phase survives. The electrons' heat capacity is left out.

## Thermal conductivity of the lattice of polymorph S555

The potential here is PET-MAD (pet-mad-s v1.6.0), an open one that learned r²SCAN and covers these elements. It has no spin–orbit coupling, and no bar covers that. Fr is given a mass of 223.02, and the heat and damage of radioactive decay are left out.

Phonons carry heat in two ways. Each mode travels as a particle until it is scattered, which gives κ = Σ c·v·v·τ/V from its heat capacity c, group velocity v and lifetime τ. Where branches lie closer together than their widths, heat also passes between them like a wave. That second part, the coherence, comes from the terms of the Green–Kubo formula that join two different branches at one wave vector, each weighted by a Lorentzian of their difference in frequency with the sum of their widths. It is negligible in simple crystals, but its share grows with temperature, and it can dominate in large or soft cells. Both need the modes' widths, and so the cubic part of the energy.

### Polymorph S555

The structure (12 atoms in the primitive cell) is at rest in the potential, and its harmonic constants come from a supercell of 72 atoms.

#### How anharmonic it is

Six supercells were drawn at each temperature from the harmonic phonons' own distribution of displacements, with zero-point motion and without modes under 0.3 THz. The measure is the rms of the force that the harmonic constants miss, over the rms of the whole force. Perturbation theory is taken here to be rough where that passes 0.4.

| T (K) | All atoms | Hg | Fr |
| --- | --- | --- | --- |
| 100 | 0.645 | 0.291 | 0.797 |
| 300 | 1.099 | 0.520 | 1.338 |
| 600 | 1.091 | 0.677 | 1.356 |

#### Third-order force constants

Each atom of the primitive cell was moved by ±0.03 Å along each axis, together with each atom within 6.93 Å of it, in a supercell of 36 atoms. That took 6,552 supercells. From the force F on a third atom, Φ = −[F(+,+) − F(+,−) − F(−,+) + F(−,−)]/(4h²), where h is the step. The constants were kept for the 1,602 ordered sets of three atoms, the first in the primitive cell, that all lie within that range of one another. They should not depend on the order of the three, and averaging over the orders changed them by 4.90%. They should also sum to zero over any one atom, since moving the whole crystal costs nothing. The cut-off breaks that rule slightly, and restoring it changed them by 9.54%.

#### Widths

A mode decays into two others, or merges with one, at a rate given by the golden rule, and its width is that rate over 2π. The sum runs over a mesh of 720 wave vectors, of which 362 are distinct, with tetrahedra for the conservation of energy. Natural isotopes add a width that doesn't depend on temperature. Widths here are full widths in THz, and a lifetime is τ = 1/(2π × width). These are the optical modes at Γ. The rule fails for a mode that is wider than its frequency, and overstates the isotopes' width in a flat branch.

| Mode | THz | Width at 100 K | 300 K | 600 K | From isotopes | Lifetime at 300 K (ps) |
| --- | --- | --- | --- | --- | --- | --- |
| 4 | 0.49 | overdamped | overdamped | overdamped | 0.0000 | overdamped |
| 5 | 0.57 | 0.1420 | 0.4287 | overdamped | 0.0000 | 0.371 |
| 6 | 0.61 | 0.1367 | 0.4127 | overdamped | 0.0000 | 0.386 |
| 7 | 0.68 | 0.1468 | 0.4440 | overdamped | 0.0000 | 0.358 |
| 8 | 0.74 | 0.2125 | 0.6426 | overdamped | 0.0000 | 0.248 |
| 9 | 0.77 | 0.0827 | 0.2506 | 0.5017 | 0.0000 | 0.635 |
| 10 | 0.80 | 0.3309 | overdamped | overdamped | 0.0001 | overdamped |
| 11 | 0.84 | 0.3416 | overdamped | overdamped | 0.0000 | overdamped |
| 12 | 0.88 | 0.1686 | 0.5101 | overdamped | 0.0001 | 0.312 |
| 13 | 0.92 | 0.5227 | overdamped | overdamped | 0.0001 | overdamped |
| 14 | 0.94 | 0.7491 | overdamped | overdamped | 0.0000 | overdamped |
| 15 | 0.96 | 0.2855 | 0.8638 | overdamped | 0.0001 | 0.184 |
| 16 | 1.02 | 0.3439 | overdamped | overdamped | 0.0000 | overdamped |
| 17 | 1.04 | 0.5383 | overdamped | overdamped | 0.0002 | overdamped |
| 18 | 1.09 | 0.2409 | 0.7292 | overdamped | 0.0000 | 0.218 |
| 19 | 1.12 | 0.4025 | overdamped | overdamped | 0.0000 | overdamped |
| 20 | 1.19 | 0.2001 | 0.6031 | overdamped | 0.0000 | 0.264 |
| 21 | 1.23 | 0.2661 | 0.8030 | overdamped | 0.0000 | 0.198 |
| 22 | 1.27 | 0.5503 | overdamped | overdamped | 0.0000 | overdamped |
| 23 | 1.32 | 0.6748 | overdamped | overdamped | 0.0000 | overdamped |
| 24 | 1.38 | 0.4510 | 1.3503 | overdamped | 0.0000 | 0.118 |
| 25 | 1.42 | 0.3672 | 1.0987 | overdamped | 0.0000 | 0.145 |
| 26 | 1.45 | 0.4846 | overdamped | overdamped | 0.0000 | overdamped |
| 27 | 1.48 | 0.7319 | overdamped | overdamped | 0.0000 | overdamped |
| 28 | 1.56 | 0.4592 | 1.3684 | overdamped | 0.0000 | 0.116 |
| 29 | 1.72 | 0.7098 | overdamped | overdamped | 0.0000 | overdamped |
| 30 | 1.81 | 0.1578 | 0.4688 | 0.9368 | 0.0000 | 0.339 |
| 31 | 1.84 | 0.1410 | 0.4184 | 0.8360 | 0.0000 | 0.380 |
| 32 | 2.08 | 0.4020 | 1.1876 | overdamped | 0.0000 | 0.134 |
| 33 | 2.15 | 0.3234 | 0.9538 | 1.9045 | 0.0000 | 0.167 |
| 34 | 2.17 | 0.3316 | 0.9772 | 1.9511 | 0.0000 | 0.163 |
| 35 | 2.22 | 0.5001 | 1.4717 | overdamped | 0.0000 | 0.108 |
| 36 | 2.57 | 0.0691 | 0.2023 | 0.4036 | 0.0015 | 0.781 |

Over the whole mesh at 300 K, with the branches numbered by frequency and the means weighted by heat capacity:

| Branch | Mean THz | Heat capacity (kJ/(m³ K)) | Mean speed (km/s) | Mean width (THz) | Particle conductivity (mW/(m K)) |
| --- | --- | --- | --- | --- | --- |
| 1 | 0.29 | 10.0 | 0.757 | overdamped | 1.5 |
| 2 | 0.37 | 11.3 | 0.694 | overdamped | 1.8 |
| 3 | 0.43 | 11.5 | 0.586 | overdamped | 1.1 |
| 4 | 0.50 | 11.5 | 0.501 | overdamped | 0.3 |
| 5 | 0.55 | 11.5 | 0.416 | overdamped | 0.3 |
| 6 | 0.61 | 11.5 | 0.375 | overdamped | 0.2 |
| 7 | 0.66 | 11.5 | 0.335 | overdamped | 0.1 |
| 8 | 0.71 | 11.5 | 0.247 | overdamped | 0.1 |
| 9 | 0.76 | 11.5 | 0.220 | overdamped | 0.0 |
| 10 | 0.80 | 11.5 | 0.194 | overdamped | 0.0 |
| 11 | 0.84 | 11.5 | 0.201 | overdamped | 0.0 |
| 12 | 0.87 | 11.5 | 0.177 | overdamped | 0.0 |
| 13 | 0.90 | 11.5 | 0.195 | overdamped | 0.0 |
| 14 | 0.93 | 11.5 | 0.209 | overdamped | 0.0 |
| 15 | 0.97 | 11.5 | 0.172 | overdamped | 0.0 |
| 16 | 1.00 | 11.5 | 0.176 | overdamped | 0.0 |
| 17 | 1.04 | 11.5 | 0.176 | overdamped | 0.0 |
| 18 | 1.07 | 11.5 | 0.162 | overdamped | 0.0 |
| 19 | 1.11 | 11.5 | 0.215 | 1.0910 | 0.0 |
| 20 | 1.16 | 11.5 | 0.258 | overdamped | 0.0 |
| 21 | 1.20 | 11.5 | 0.263 | overdamped | 0.0 |
| 22 | 1.26 | 11.5 | 0.260 | overdamped | 0.0 |
| 23 | 1.30 | 11.5 | 0.208 | overdamped | 0.0 |
| 24 | 1.36 | 11.5 | 0.203 | overdamped | 0.0 |
| 25 | 1.41 | 11.5 | 0.182 | 1.3178 | 0.0 |
| 26 | 1.45 | 11.5 | 0.222 | overdamped | 0.0 |
| 27 | 1.51 | 11.5 | 0.190 | overdamped | 0.0 |
| 28 | 1.59 | 11.5 | 0.186 | 1.1315 | 0.0 |
| 29 | 1.68 | 11.5 | 0.129 | 1.3343 | 0.0 |
| 30 | 1.79 | 11.5 | 0.127 | 0.6997 | 0.0 |
| 31 | 1.87 | 11.5 | 0.147 | 0.6905 | 0.0 |
| 32 | 2.04 | 11.5 | 0.172 | 0.7900 | 0.0 |
| 33 | 2.09 | 11.4 | 0.152 | 1.0731 | 0.0 |
| 34 | 2.15 | 11.4 | 0.158 | 0.9321 | 0.0 |
| 35 | 2.20 | 11.4 | 0.135 | 1.3871 | 0.0 |
| 36 | 2.54 | 11.4 | 0.108 | 0.2532 | 0.0 |

The heat capacity comes to 0.413 MJ/(m³ K), and the last column to 0.00607 W/(m K). The mean mode moves at 0.25 km/s. Weighted by the particle conductivity, the median speed is 1.16 km/s, the median lifetime 0.47 ps and the median mean free path 0.71 nm.

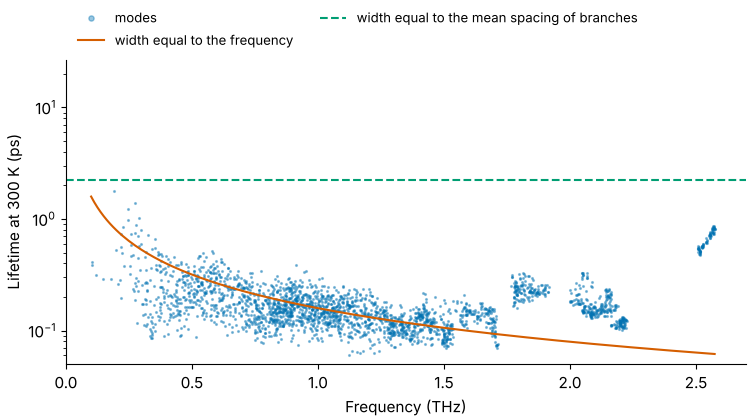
The lifetimes at 300 K of 2,500 modes of S555, picked at random from the mesh's distinct wave vectors. Modes below the dashed line overlap their neighbours, as do some above it where branches crowd. Below the solid line a mode would hardly oscillate, and 1216 of those drawn lie there.

#### The conductivity

Conductivities are in W/(m K). x, y and z are the Cartesian axes in which the conventional cell's unit vectors are a = (1.000, −0.005, −0.001), b = (0.004, 1.000, 0.010), c = (0.001, 0.382, 0.924).

| T (K) | xx | yy | zz | yz | xz | xy | Mean as particles | Mean between branches | Mean in total | Width ÷ frequency, capped at 100%, mean by heat capacity |
| --- | --- | --- | --- | --- | --- | --- | --- | --- | --- | --- |
| 50 | 0.112 | 0.105 | 0.089 | −0.011 | −0.004 | −0.006 | 0.037 | 0.065 | 0.102 | 18.0% |
| 100 | 0.096 | 0.088 | 0.078 | −0.012 | −0.002 | −0.004 | 0.018 | 0.069 | 0.087 | 35.0% |
| 150 | 0.087 | 0.079 | 0.070 | −0.012 | −0.002 | −0.003 | 0.012 | 0.067 | 0.079 | 50.8% |
| 200 | 0.080 | 0.071 | 0.064 | −0.012 | −0.001 | −0.002 | 0.009 | 0.063 | 0.072 | 64.5% |
| 300 | 0.069 | 0.060 | 0.054 | −0.011 | −0.001 | −0.001 | 0.006 | 0.055 | 0.061 | 82.0% |
| 400 | 0.060 | 0.051 | 0.046 | −0.009 | −0.001 | 0.000 | 0.005 | 0.048 | 0.053 | 89.6% |
| 500 | 0.054 | 0.044 | 0.041 | −0.008 | −0.001 | 0.000 | 0.004 | 0.043 | 0.046 | 93.2% |
| 600 | 0.048 | 0.039 | 0.036 | −0.007 | −0.001 | 0.000 | 0.003 | 0.038 | 0.041 | 95.2% |
| 750 | 0.042 | 0.033 | 0.031 | −0.006 | −0.001 | 0.000 | 0.002 | 0.033 | 0.035 | 97.0% |
| 900 | 0.037 | 0.029 | 0.027 | −0.005 | −0.001 | 0.000 | 0.002 | 0.029 | 0.031 | 97.8% |

At 300 K the principal values are 0.0457, 0.0677 and 0.0691, and the terms between branches give 90% of the mean. From 300 to 600 K the mean goes as T to the power −0.56, where particles with a classical heat capacity would give −1. The value at 50 K hangs on few modes, and is the least sure.

With the heat capacity C, the mean conductivity gives the diffusivity κ/C, which sets how fast a change of temperature spreads, and the effusivity √(κC), which sets how much heat a surface takes up.

| T (K) | κ (W/(m K)) | C (MJ/(m³ K)) | Diffusivity (mm²/s) | Effusivity (W √s/(m² K)) |
| --- | --- | --- | --- | --- |
| 100 | 0.0873 | 0.401 | 0.218 | 190 |
| 300 | 0.0608 | 0.413 | 0.147 | 160 |
| 600 | 0.0412 | 0.414 | 0.0995 | 130 |

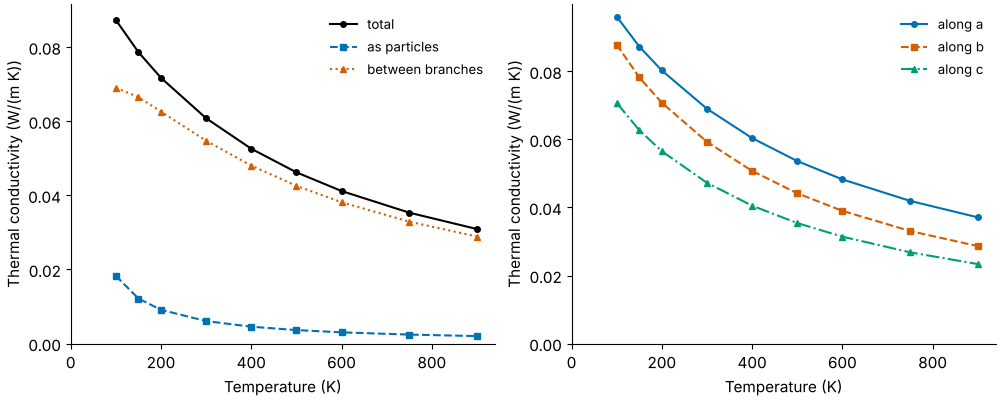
The lattice's thermal conductivity of S555, from the first run (on a mesh, with Lorentzian lines), as the mean over directions with its two parts (left), and in total along the conventional cell's axes (right).

#### Which phonons carry it

| Frequency (THz) | Particle conductivity at 300 K (mW/(m K)) |
| --- | --- |
| 0.00 to 0.13 | 1.0 |
| 0.13 to 0.26 | 1.9 |
| 0.26 to 0.39 | 1.1 |
| 0.39 to 0.51 | 0.7 |
| 0.51 to 0.64 | 0.4 |
| 0.64 to 0.77 | 0.2 |
| 0.77 to 0.90 | 0.1 |
| 0.90 to 1.03 | 0.1 |
| 1.03 to 1.16 | 0.1 |
| 1.16 to 1.29 | 0.1 |
| 1.29 to 1.42 | 0.1 |
| 1.42 to 1.54 | 0.0 |
| 1.54 to 1.67 | 0.0 |
| 1.67 to 1.80 | 0.0 |
| 1.80 to 1.93 | 0.0 |
| 1.93 to 2.06 | 0.0 |
| 2.06 to 2.19 | 0.0 |
| 2.19 to 2.32 | 0.0 |
| 2.32 to 2.45 | 0.0 |
| 2.45 to 2.57 | 0.0 |

| Mean free path up to (nm) | Share of the particle conductivity |
| --- | --- |
| 0.030 | 3.1% |
| 0.060 | 10.6% |
| 0.12 | 18.6% |
| 0.24 | 28.7% |
| 0.48 | 40.9% |
| 0.96 | 60.6% |
| 1.9 | 80.4% |
| 3.9 | 90.3% |

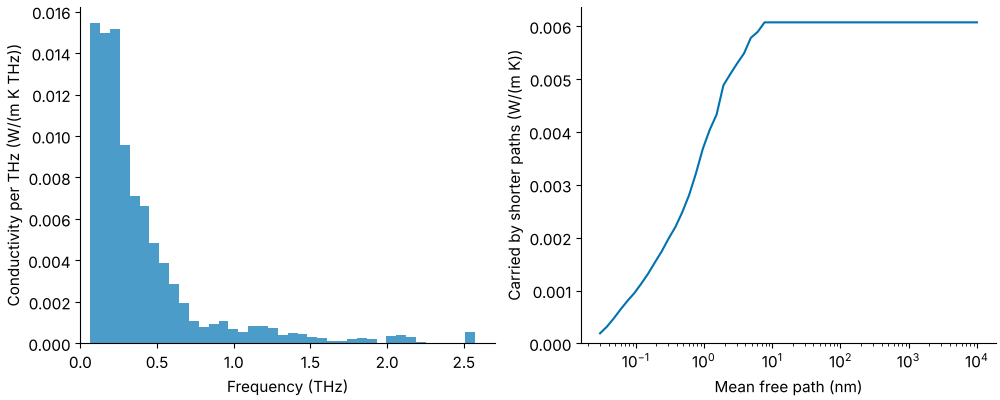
Which phonons of S555 carry the particle part of the conductivity at 300 K, by frequency (left) and accumulated over mean free path (right). Half of it comes from under 0.3 THz, and half from paths shorter than 0.71 nm.

Walls a distance L apart add a rate of about v/L to each mode. This is the mean conductivity with them, taking the terms between branches as unchanged, beside that of an isotopically pure crystal.

| T (K) | Large crystal | L = 10 nm | L = 30 nm | L = 100 nm | L = 1,000 nm | No isotopes |
| --- | --- | --- | --- | --- | --- | --- |
| 100 | 0.0873 | 0.0833 | 0.0855 | 0.0867 | 0.0873 | 0.0874 |
| 300 | 0.0608 | 0.0602 | 0.0606 | 0.0607 | 0.0608 | 0.0608 |
| 600 | 0.0412 | 0.0410 | 0.0411 | 0.0412 | 0.0412 | 0.0412 |

#### Convergence

At 300 K, as means over directions in W/(m K):

| Run | Wave vectors | Range of the constants (Å) | As particles | Between branches | Total |
| --- | --- | --- | --- | --- | --- |
| Main | 720 | 6.93 | 0.006 | 0.055 | 0.061 |
| Coarser mesh | 288 | 6.93 | 0.005 | 0.055 | 0.060 |
| Coarser mesh and shorter range | 288 | 5.68 | 0.010 | 0.063 | 0.073 |

The potential was tested against r²SCAN+rVV10 in a cell of 24 atoms of S555, at rest and with every atom moved at random by about 0.06 Å along each axis, one way and then the opposite way. The part of the forces that changes sign is harmonic, and the part that keeps its sign is anharmonic.

| Part | DFT's rms force (eV/Å) | The potential's over DFT's, by least squares | Rms miss |
| --- | --- | --- | --- |
| Harmonic | 0.0450 | 0.86 | 76% |
| Anharmonic | 0.0092 | 0.61 | 271% |

The runs' differences give an error bar on the mean at 300 K. Where the finer mesh gives more, what a mesh misses is taken to go as its spacing. The particle part goes as the harmonic constants to the power 3.5, over the square of the cubic ones, and the coherence roughly as the root of the harmonic ones. Scaling each set to match DFT's forces gives the last two rows.

| Source | Arithmetic | Change (W/(m K)) |
| --- | --- | --- |
| Mesh, carried on to an endless one | (0.061 − 0.060)/(∛(720/288) − 1) | 0.003 |
| Range of the constants | 0.073 − 0.060 | 0.013 |
| The potential against DFT, in the particle part | 0.006 × (0.61²/0.86^3.5 − 1) | −0.002 |
| The potential against DFT, in the coherence | 0.055 × (1/√0.86 − 1) | 0.004 |

The root of the sum of their squares is 0.014 W/(m K).

A finite mesh misses the longest sound waves, and relaxation times treat collisions that keep the crystal momentum as if they resisted the flow. Both tend to make the value too low, and leaving out four-phonon scattering and defects makes it too high.

### The polymorph's values

At 300 K the mean is 0.061 ± 0.014 W/(m K). That bar is the mean's alone, and covers the mesh and the range of the third-order constants, and the potential's difference from DFT. It doesn't cover the harmonic supercell's size, four-phonon scattering, the shift of frequencies with temperature or defects, which may matter more.

At 300 K S555 conducts 0.0690, 0.0593 and 0.0473 W/(m K) along its conventional axes a, b and c. Half of its particle part comes from mean free paths under 0.71 nm, and grains of 30 nm would bring the mean down to 0.0606 W/(m K).

In S555 a shorter range for the third-order constants changes the value by 22%, so it isn't converged in that range. In S555 the modes' widths at 300 K average 82% of their frequencies, counting none as over 100%, and modes wider than their frequency hold 47.9% of the heat capacity. The theory takes the widths to be small, so the value is far rougher than its bar. This is the lattice's part alone. If it is a metal, as in the DFT that relaxed it, the electrons carry heat too and scatter the phonons, and both are left out. For these phonons DFT's structure of S555 was relaxed afresh in PET-MAD, which changed it by 15.4% in volume and up to 0.57 Å in an atom's place. The phonons are those of the result, which can differ from the search's structure too. With the force constants interpolated between the supercell's own wave vectors, S555 has imaginary modes down to 0.24i THz, which are left out of any sum that meets them. At q = (−2/19, 1/19, −5/19) in the primitive cell's reciprocal axes, interpolation gives 0.24i THz, and a supercell that holds that wave vector gives 0.22 THz. So that mode is an artefact of the interpolation. In S555 64% of the rms force at 100 K isn't harmonic, so its values at that temperature and above are rough. The values are for a perfect crystal, and assume that the phase survives at each temperature.

The terms between branches here have Lorentzian lines, which overstate the pairs of modes that lie far apart in frequency. A rough test took the modes as damped oscillators instead, with 16 wave vectors, a small supercell and the widths found before. At 300 K it lowers the mean conductivity of S555 by 23%, or 24% in the worst direction. So the values with Lorentzians are probably too high by about that much, which their bars don't cover.

Further known sources of error: the Lorentzian lines, which overstate the terms between branches.

## Powder patterns and thermal motion of polymorph S555

DFT here is VASP in r²SCAN+rVV10.

The potential here is PET-MAD (pet-mad-s v1.6.0), an open one that learned r²SCAN and covers these elements. It has no spin–orbit coupling, and no bar covers that. Fr is given a mass of 223.02, and the heat and damage of radioactive decay are left out.

A powder pattern is how a laboratory would recognise the phase. The lines' places follow from the cell by Bragg's law, λ = 2d sin θ, and their strengths from the structure factor F = Σ f·exp(−2π² g·U·g)·exp(2πi g·r), summed over the atoms. Here g is the reciprocal vector of length 1/d, r an atom's place, U its tensor of mean square displacements, and f its scattering strength. For X-rays f starts at the atomic number and falls with sin θ/λ, and for neutrons it's a fixed length, which doesn't grow with the atomic number. Both come from standard tables for neutral, natural atoms. The wavelength is set to λ = 1.5406 Å (copper Kα₁) throughout.

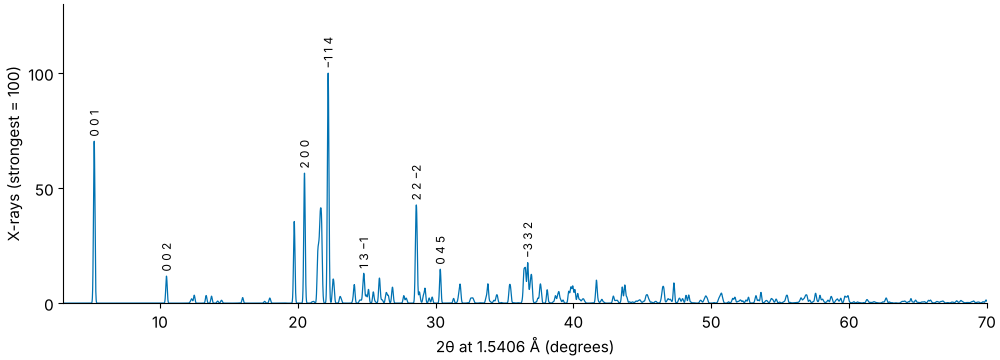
The calculated powder pattern of S555, for X-rays. Lines are given a full width of 0.12°, and some strong peaks are labelled, in the conventional cell of S555, by the reflection that adds the most at their top.

### Polymorph S555

DFT's static cell, in P1, has a = 8.662, b = 14.172 and c = 18.050 Å, with α = 69.2°, β = 89.9° and γ = 89.7°. No thermal expansion could be calculated for it, so that cell is used, and a warm sample's lines would shift.

#### Thermal motion

An atom of mass m has U = Σ E·e·e*/(m·ω²), averaged over the mesh's wave vectors and summed over the branches, where E is a mode's energy with its zero-point part and e the atom's part of its eigenvector. These come from PET-MAD's harmonic phonons, on a mesh of 14×14×6. A finite mesh misses a little of the longest waves' motion. At 300 K the distinct sites have the following, in Å², with B = 8π²U for the mean.

| Element and Wyckoff letter | x | y | z | Least U | Middle | Greatest | Mean U | B |
| --- | --- | --- | --- | --- | --- | --- | --- | --- |
| Hg a | 0.8287 | 0.7081 | 0.4566 | 0.0422 | 0.0565 | 0.1009 | 0.0665 | 5.25 |
| Hg a | 0.6715 | 0.2113 | 0.4585 | 0.0391 | 0.0460 | 0.0642 | 0.0498 | 3.93 |
| Hg a | 0.1751 | 0.7097 | 0.4559 | 0.0391 | 0.0460 | 0.0642 | 0.0498 | 3.93 |
| Hg a | 0.3256 | 0.2161 | 0.4601 | 0.0422 | 0.0565 | 0.1009 | 0.0665 | 5.25 |
| Fr a | 0.4966 | 0.2264 | 0.2477 | 0.0330 | 0.0382 | 0.0579 | 0.0430 | 3.40 |
| Fr a | 0.0039 | 0.7216 | 0.2488 | 0.0330 | 0.0382 | 0.0579 | 0.0430 | 3.40 |
| Fr a | 0.5015 | 0.7902 | 0.8045 | 0.0373 | 0.0405 | 0.0474 | 0.0417 | 3.29 |
| Fr a | 0.9976 | 0.2930 | 0.8092 | 0.0373 | 0.0405 | 0.0474 | 0.0417 | 3.29 |
| Fr a | 0.4968 | 0.6190 | 0.1053 | 0.0361 | 0.0386 | 0.0580 | 0.0442 | 3.49 |
| Fr a | 0.9922 | 0.1179 | 0.1106 | 0.0361 | 0.0386 | 0.0580 | 0.0442 | 3.49 |
| Fr a | 0.5056 | 0.3832 | 0.9179 | 0.0354 | 0.0479 | 0.0678 | 0.0503 | 3.98 |
| Fr a | 0.0016 | 0.8924 | 0.9187 | 0.0354 | 0.0479 | 0.0678 | 0.0503 | 3.98 |
| Fr a | 0.5035 | 0.4866 | 0.3933 | 0.0375 | 0.0548 | 0.0875 | 0.0599 | 4.73 |
| Fr a | 0.9940 | 0.9816 | 0.3968 | 0.0375 | 0.0548 | 0.0875 | 0.0599 | 4.73 |
| Fr a | 0.5025 | 0.5792 | 0.6118 | 0.0360 | 0.0445 | 0.0543 | 0.0449 | 3.55 |
| Fr a | 0.0006 | 0.0796 | 0.6153 | 0.0360 | 0.0445 | 0.0543 | 0.0449 | 3.55 |
| Fr a | 0.5012 | 0.8417 | 0.3033 | 0.0402 | 0.0413 | 0.0781 | 0.0532 | 4.20 |
| Fr a | 0.9983 | 0.3419 | 0.3041 | 0.0402 | 0.0413 | 0.0781 | 0.0532 | 4.20 |
| Fr a | 0.5023 | 0.1982 | 0.6704 | 0.0340 | 0.0357 | 0.0665 | 0.0454 | 3.58 |
| Fr a | 0.0030 | 0.6969 | 0.6670 | 0.0340 | 0.0357 | 0.0665 | 0.0454 | 3.58 |
| Fr a | 0.0040 | 0.4359 | 0.5214 | 0.0388 | 0.0574 | 0.1078 | 0.0680 | 5.37 |
| Fr a | 0.4957 | 0.9411 | 0.5206 | 0.0388 | 0.0574 | 0.1078 | 0.0680 | 5.37 |
| Fr a | 0.0038 | 0.5144 | 0.9993 | 0.0359 | 0.0515 | 0.0723 | 0.0533 | 4.21 |
| Fr a | 0.4945 | 0.0142 | 0.0028 | 0.0359 | 0.0515 | 0.0723 | 0.0533 | 4.21 |

| T (K) | Mean U of Hg | Mean U of Fr |
| --- | --- | --- |
| 0 | 0.0029 | 0.0025 |
| 100 | 0.0196 | 0.0170 |
| 200 | 0.0388 | 0.0337 |
| 300 | 0.0582 | 0.0504 |
| 400 | 0.0775 | 0.0672 |
| 600 | 0.1162 | 0.1007 |
| 900 | 0.1743 | 0.1511 |

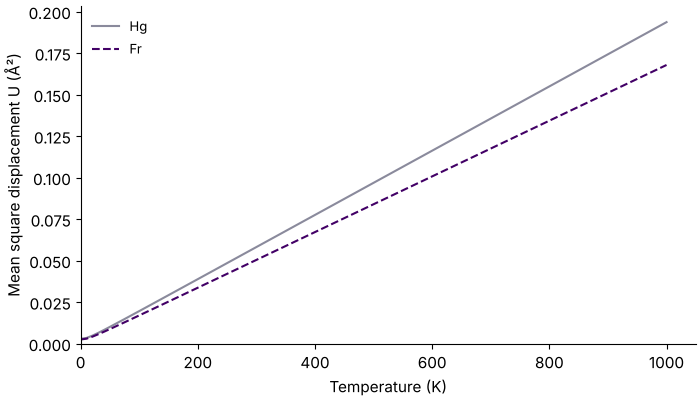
The harmonic mean square displacement along one direction in S555, averaged over directions and over each element's atoms. What remains at 0 K is zero-point motion.

#### The strongest X-ray line, worked through

For 0 0 1, d = 16.8732 Å, so 2θ = 5.23° and sin θ/λ = 0.0296 per Å. Each element's sum is over its atoms in the calculated cell of 24, and holds their phases and thermal factors.

| Element | f (electrons) | Sum, real part | Imaginary part |
| --- | --- | --- | --- |
| Hg | 79.58 | −3.843 | 1.045 |
| Fr | 86.36 | −0.685 | 0.202 |

Adding f times each sum gives |F| = 378.6 electrons. The line's strength is |F|² times the number of equivalent reflections, 2, times the Lorentz and polarisation factor (1 + cos²2θ)/(sin²θ·cos θ) = 956.6.

#### Lines

From 2θ = 3.1° to 70°, 203 distinct reflections reach 1% of the strongest for X-rays. These are the 150 strongest. Reflections that overlap are listed apart.

| h k l | d (Å) | 2θ (°) | Equivalents | X-ray F (electrons) | X-ray strength (strongest = 100) |
| --- | --- | --- | --- | --- | --- |
| 0 0 1 | 16.8732 | 5.23 | 2 | 378.6 | 100.0 |
| 0 0 2 | 8.4366 | 10.48 | 2 | 310.8 | 16.7 |
| 1 1 1 | 7.2031 | 12.28 | 2 | 116.0 | 1.7 |
| 0 2 1 | 7.0800 | 12.49 | 2 | 201.4 | 4.9 |
| 0 2 0 | 6.6237 | 13.36 | 2 | 211.2 | 4.7 |
| 0 2 2 | 6.4374 | 13.74 | 2 | 208.2 | 4.3 |
| 0 2 −1 | 5.5333 | 16.00 | 2 | 217.0 | 3.4 |
| −1 1 3 | 4.9257 | 17.99 | 2 | 186.0 | 2.0 |
| 0 2 −2 | 4.4922 | 19.75 | 2 | 1031.0 | 50.5 |
| 2 0 0 | 4.3311 | 20.49 | 2 | 1349.6 | 80.1 |
| 1 3 1 | 4.1396 | 21.45 | 2 | 789.4 | 24.9 |
| −1 3 1 | 4.1231 | 21.54 | 2 | 797.0 | 25.2 |
| 1 3 2 | 4.1049 | 21.63 | 2 | 1050.6 | 43.4 |
| −1 3 2 | 4.0879 | 21.72 | 2 | 1044.2 | 42.5 |
| 1 1 −3 | 4.0779 | 21.78 | 2 | 273.9 | 2.9 |
| 1 −1 3 | 4.0755 | 21.79 | 2 | 278.1 | 3.0 |
| 1 1 4 | 4.0036 | 22.19 | 2 | 1457.3 | 79.2 |
| −1 1 4 | 3.9956 | 22.23 | 2 | 1442.5 | 77.3 |
| 1 3 0 | 3.9409 | 22.54 | 2 | 537.7 | 10.4 |
| 1 −3 0 | 3.9274 | 22.62 | 2 | 518.5 | 9.6 |
| 1 3 3 | 3.8529 | 23.07 | 2 | 216.4 | 1.6 |
| −1 3 3 | 3.8382 | 23.16 | 2 | 243.4 | 2.0 |
| 2 2 1 | 3.7027 | 24.01 | 2 | 231.8 | 1.7 |
| 0 2 −3 | 3.6893 | 24.10 | 2 | 541.4 | 9.2 |
| −2 2 1 | 3.6865 | 24.12 | 2 | 253.5 | 2.0 |
| 2 2 0 | 3.6320 | 24.49 | 2 | 231.7 | 1.6 |
| 1 3 −1 | 3.5933 | 24.76 | 2 | 596.9 | 10.6 |
| 1 −3 1 | 3.5836 | 24.83 | 2 | 595.1 | 10.4 |
| 0 2 5 | 3.5618 | 24.98 | 2 | 408.9 | 4.9 |
| 0 4 2 | 3.5400 | 25.14 | 2 | 542.2 | 8.4 |
| 0 4 1 | 3.4927 | 25.48 | 2 | 487.9 | 6.6 |
| 0 4 3 | 3.4371 | 25.90 | 2 | 475.3 | 6.1 |
| 2 0 3 | 3.4331 | 25.93 | 2 | 456.5 | 5.6 |
| 2 0 −3 | 3.4300 | 25.96 | 2 | 442.5 | 5.3 |
| 2 −2 1 | 3.4052 | 26.15 | 2 | 247.5 | 1.6 |
| 0 0 5 | 3.3746 | 26.39 | 2 | 387.2 | 3.9 |
| 2 2 3 | 3.3657 | 26.46 | 2 | 407.9 | 4.3 |
| −2 2 3 | 3.3517 | 26.57 | 2 | 416.8 | 4.4 |
| 1 1 5 | 3.3184 | 26.84 | 2 | 407.4 | 4.1 |
| −1 1 5 | 3.3134 | 26.89 | 2 | 412.7 | 4.2 |
| 0 4 0 | 3.3119 | 26.90 | 2 | 316.1 | 2.5 |
| 0 4 4 | 3.2187 | 27.69 | 2 | 444.0 | 4.6 |
| 1 3 −2 | 3.2020 | 27.84 | 2 | 283.5 | 1.9 |
| 1 −3 2 | 3.1956 | 27.90 | 2 | 275.9 | 1.8 |
| 2 2 −2 | 3.1217 | 28.57 | 2 | 1331.1 | 38.8 |
| 2 −2 2 | 3.1142 | 28.64 | 2 | 1316.6 | 37.7 |
| 0 2 −4 | 3.0947 | 28.83 | 2 | 504.4 | 5.5 |
| 2 2 4 | 3.0645 | 29.12 | 2 | 449.7 | 4.3 |
| −2 2 4 | 3.0532 | 29.23 | 2 | 456.9 | 4.4 |
| 0 4 −1 | 3.0515 | 29.24 | 2 | 475.9 | 4.7 |
| 2 0 −4 | 3.0205 | 29.55 | 2 | 289.2 | 1.7 |
| 0 2 6 | 3.0001 | 29.76 | 2 | 432.2 | 3.7 |
| 0 4 5 | 2.9434 | 30.34 | 2 | 1042.6 | 20.9 |
| 3 1 0 | 2.8237 | 31.66 | 2 | 346.0 | 2.1 |
| 3 −1 0 | 2.8187 | 31.72 | 2 | 341.2 | 2.0 |
| 1 1 6 | 2.8143 | 31.77 | 2 | 385.3 | 2.6 |
| 0 0 6 | 2.8122 | 31.79 | 2 | 494.4 | 4.3 |
| −1 1 6 | 2.8110 | 31.81 | 2 | 373.7 | 2.4 |
| 3 1 2 | 2.7416 | 32.64 | 2 | 307.5 | 1.6 |
| 0 4 6 | 2.6598 | 33.67 | 2 | 476.6 | 3.5 |
| 0 2 −5 | 2.6502 | 33.80 | 2 | 870.2 | 11.5 |
| 3 1 3 | 2.6048 | 34.40 | 2 | 471.8 | 3.3 |
| −3 1 3 | 2.5989 | 34.48 | 2 | 510.6 | 3.8 |
| 1 5 0 | 2.5366 | 35.36 | 2 | 788.0 | 8.6 |
| 1 −5 0 | 2.5306 | 35.44 | 2 | 764.9 | 8.0 |
| 1 5 5 | 2.4715 | 36.32 | 2 | 355.3 | 1.6 |
| 1 −1 6 | 2.4653 | 36.42 | 2 | 776.2 | 7.8 |
| 1 1 −6 | 2.4653 | 36.42 | 2 | 784.8 | 8.0 |
| 3 3 2 | 2.4583 | 36.52 | 2 | 1199.1 | 18.5 |
| 3 1 −3 | 2.4494 | 36.66 | 2 | 546.7 | 3.8 |
| 3 −1 3 | 2.4478 | 36.68 | 2 | 564.8 | 4.1 |
| −3 3 2 | 2.4474 | 36.69 | 2 | 1162.5 | 17.2 |
| 2 4 5 | 2.4396 | 36.81 | 2 | 609.0 | 4.7 |
| 3 1 4 | 2.4343 | 36.90 | 2 | 848.8 | 9.1 |
| −2 4 5 | 2.4293 | 36.97 | 2 | 609.3 | 4.7 |
| −3 1 4 | 2.4289 | 36.98 | 2 | 835.0 | 8.7 |
| 3 3 3 | 2.4010 | 37.43 | 2 | 490.7 | 2.9 |
| 1 5 −1 | 2.3916 | 37.58 | 2 | 691.6 | 5.8 |
| −3 3 3 | 2.3903 | 37.60 | 2 | 524.0 | 3.3 |
| 1 −5 1 | 2.3868 | 37.66 | 2 | 703.7 | 6.0 |
| 0 6 3 | 2.3600 | 38.10 | 2 | 824.5 | 8.0 |
| 0 6 4 | 2.3245 | 38.70 | 2 | 591.1 | 4.0 |
| 1 5 6 | 2.3159 | 38.85 | 2 | 593.1 | 3.9 |
| −1 5 6 | 2.3104 | 38.95 | 2 | 575.5 | 3.7 |
| 0 2 −6 | 2.3102 | 38.96 | 2 | 483.2 | 2.6 |
| 3 3 4 | 2.3034 | 39.07 | 2 | 429.6 | 2.0 |
| −3 3 4 | 2.2935 | 39.25 | 2 | 414.5 | 1.9 |
| 2 4 6 | 2.2709 | 39.66 | 2 | 752.6 | 6.1 |
| −2 4 6 | 2.2622 | 39.82 | 2 | 738.8 | 5.8 |
| 2 2 −5 | 2.2615 | 39.83 | 2 | 441.5 | 2.1 |
| 2 −2 5 | 2.2596 | 39.86 | 2 | 452.5 | 2.2 |
| 0 2 8 | 2.2545 | 39.96 | 2 | 959.4 | 9.7 |
| 0 4 −4 | 2.2461 | 40.11 | 2 | 854.1 | 7.6 |
| 1 3 −5 | 2.2365 | 40.29 | 2 | 542.0 | 3.0 |
| 1 −3 5 | 2.2347 | 40.33 | 2 | 546.7 | 3.1 |
| 2 2 7 | 2.2181 | 40.64 | 2 | 435.4 | 1.9 |
| −2 2 7 | 2.2130 | 40.74 | 2 | 460.0 | 2.1 |
| 1 3 8 | 2.1677 | 41.63 | 2 | 445.1 | 1.9 |
| 4 0 0 | 2.1655 | 41.67 | 2 | 1029.1 | 10.2 |
| −1 3 8 | 2.1644 | 41.70 | 2 | 454.1 | 2.0 |
| 2 0 7 | 2.1071 | 42.89 | 2 | 503.7 | 2.3 |
| 2 0 −7 | 2.1054 | 42.92 | 2 | 496.1 | 2.2 |
| 2 6 3 | 2.0766 | 43.55 | 2 | 1035.3 | 9.3 |
| 2 6 2 | 2.0698 | 43.70 | 2 | 443.5 | 1.7 |
| −2 6 3 | 2.0680 | 43.74 | 2 | 1047.2 | 9.5 |
| −2 6 2 | 2.0615 | 43.88 | 2 | 441.7 | 1.7 |
| 2 2 8 | 2.0018 | 45.26 | 2 | 594.5 | 2.8 |
| −2 2 8 | 1.9978 | 45.36 | 2 | 573.2 | 2.6 |
| 2 4 −4 | 1.9959 | 45.40 | 2 | 490.3 | 1.9 |
| 2 −4 4 | 1.9920 | 45.50 | 2 | 471.4 | 1.8 |
| 4 2 −2 | 1.9525 | 46.47 | 2 | 968.0 | 7.0 |
| 4 −2 2 | 1.9489 | 46.56 | 2 | 945.0 | 6.7 |
| 2 4 8 | 1.9360 | 46.89 | 2 | 515.3 | 2.0 |
| −2 4 8 | 1.9303 | 47.04 | 2 | 519.2 | 2.0 |
| 3 −1 6 | 1.9204 | 47.30 | 2 | 925.6 | 6.2 |
| 3 1 −6 | 1.9204 | 47.30 | 2 | 928.6 | 6.2 |
| 3 1 7 | 1.9068 | 47.65 | 2 | 471.0 | 1.6 |
| 3 5 −1 | 1.8874 | 48.18 | 2 | 832.9 | 4.8 |
| 3 −5 1 | 1.8802 | 48.37 | 2 | 854.1 | 5.0 |
| 2 4 −5 | 1.8400 | 49.50 | 2 | 507.3 | 1.7 |
| 2 −4 5 | 1.8371 | 49.58 | 2 | 523.9 | 1.8 |
| 1 5 9 | 1.8356 | 49.63 | 2 | 611.7 | 2.4 |
| −1 5 9 | 1.8326 | 49.71 | 2 | 600.0 | 2.3 |
| 3 5 −2 | 1.8042 | 50.55 | 2 | 581.0 | 2.1 |
| 1 7 7 | 1.8009 | 50.65 | 2 | 740.4 | 3.4 |
| 3 −5 2 | 1.7982 | 50.73 | 2 | 555.7 | 1.9 |
| −1 7 7 | 1.7974 | 50.75 | 2 | 746.7 | 3.4 |
| 0 2 10 | 1.7947 | 50.84 | 2 | 572.5 | 2.0 |
| 3 3 8 | 1.7711 | 51.56 | 2 | 628.1 | 2.3 |
| −3 3 8 | 1.7658 | 51.73 | 2 | 617.0 | 2.2 |
| 1 −1 9 | 1.7353 | 52.71 | 2 | 530.5 | 1.6 |
| 3 5 −3 | 1.7133 | 53.44 | 2 | 552.7 | 1.7 |
| 3 −5 3 | 1.7083 | 53.61 | 2 | 543.4 | 1.6 |
| 0 8 1 | 1.7080 | 53.61 | 2 | 954.2 | 4.9 |
| 4 4 6 | 1.6829 | 54.48 | 2 | 568.7 | 1.7 |
| 0 6 10 | 1.6536 | 55.53 | 2 | 641.9 | 2.1 |
| 5 3 2 | 1.6260 | 56.55 | 2 | 586.1 | 1.7 |
| 5 1 4 | 1.6185 | 56.84 | 2 | 864.4 | 3.6 |
| −5 1 4 | 1.6159 | 56.94 | 2 | 851.6 | 3.4 |
| 1 7 −3 | 1.6004 | 57.54 | 2 | 638.3 | 1.9 |
| 4 6 3 | 1.5995 | 57.58 | 2 | 768.6 | 2.7 |
| 1 −7 3 | 1.5985 | 57.62 | 2 | 636.8 | 1.9 |
| −4 6 3 | 1.5917 | 57.89 | 2 | 766.6 | 2.7 |
| 2 8 1 | 1.5914 | 57.90 | 2 | 662.3 | 2.0 |
| −2 8 1 | 1.5865 | 58.09 | 2 | 647.5 | 1.9 |
| 3 7 7 | 1.5547 | 59.40 | 2 | 818.3 | 2.9 |
| −3 7 7 | 1.5479 | 59.69 | 2 | 811.0 | 2.8 |
| 1 9 5 | 1.5450 | 59.81 | 2 | 797.3 | 2.7 |
| −1 9 5 | 1.5423 | 59.93 | 2 | 781.8 | 2.6 |
| 6 0 0 | 1.4437 | 64.49 | 2 | 871.3 | 2.7 |

### Limits

As a test, six supercells were drawn from the harmonic phonons' own distribution of displacements, with zero-point motion. This is the rms force that the harmonic constants miss in them, as a share of the whole, at the first of 100, 300 and 600 K where it passes 40%. A large share need not shift an element's mean frequency much.

| T (K) | All atoms of S555 | Hg | Fr |
| --- | --- | --- | --- |
| 100 | 64% | 29% | 80% |

Texture, absorption, anomalous scattering and diffuse scattering are left out. The peaks' angles have no error bar, since PET-MAD's relaxed structure is too far from DFT's for their lines to be compared. No thermal expansion could be calculated for S555, so its cell is the static one, and a warm sample's lines would shift. For these phonons DFT's structure of S555 was relaxed afresh in PET-MAD, which changed it by 15.4% in volume and up to 0.57 Å in an atom's place. Only the thermal motion and expansion come from the result, which can differ from the search's structure too. With the force constants interpolated between the supercell's own wave vectors, S555 has imaginary modes down to 0.24i THz, which are left out of any sum that meets them. At q = (−2/19, 1/19, −5/19) in the primitive cell's reciprocal axes, interpolation gives 0.24i THz, and a supercell that holds that wave vector gives 0.22 THz. So that mode is an artefact of the interpolation. In S555 64% of the rms force at 100 K isn't harmonic, so its values at that temperature and above are rough. No neutron scattering length is tabulated for Fr in pymatgen, so there is no neutron pattern.

## Local structure and the atoms' vibrations of polymorph S555

The potential here is PET-MAD (pet-mad-s v1.6.0), an open one that learned r²SCAN and covers these elements. It has no spin–orbit coupling, and no bar covers that. Fr is given a mass of 223.02, and the heat and damage of radioactive decay are left out.

Total scattering and X-ray absorption fine structure see distances between atoms, blurred by vibration. Neighbours tend to move together, so the blur is less than their separate motions would give. For two atoms joined by the unit vector d, the mean square relative displacement is σ² = d·U₁·d + d·U₂·d − 2⟨(d·u₁)(d·u₂)⟩, where U is an atom's own mean square displacement and the last term is summed over all the phonons with their phases.

### Polymorph S555

The phonons are PET-MAD's, from a supercell of 72 atoms and a mesh of 14×14×6 wave vectors. Distances are those of its static structure, with no thermal expansion.

#### Near contacts

Each row is a set of contacts that symmetry makes equal, in the first shell of its two elements. Two elements are listed if their shortest distance is within 1.25 times the larger of their nearest-neighbour distances. A shell ends at the widest gap in their distances that begins within 1.35 times the shortest. σ² is in Å². The last column is the share of the two atoms' separate motion at 300 K that their moving together removes.

| Pair | Length (Å) | In the primitive cell | σ² at 20 K | σ² at 100 K | σ² at 200 K | σ² at 300 K | σ² at 450 K | σ² at 600 K | Correlation |
| --- | --- | --- | --- | --- | --- | --- | --- | --- | --- |
| Hg–Hg | 2.885 | 1 | 0.0020 | 0.0038 | 0.0070 | 0.0104 | 0.0154 | 0.0205 | 88% |
| Fr–Hg | 3.775 | 1 | 0.0041 | 0.0127 | 0.0248 | 0.0370 | 0.0554 | 0.0738 | 54% |
| Fr–Hg | 3.783 | 1 | 0.0042 | 0.0132 | 0.0259 | 0.0387 | 0.0579 | 0.0772 | 55% |
| Fr–Hg | 3.834 | 1 | 0.0052 | 0.0181 | 0.0357 | 0.0533 | 0.0799 | 0.1065 | 62% |
| Fr–Hg | 3.845 | 1 | 0.0054 | 0.0188 | 0.0371 | 0.0555 | 0.0832 | 0.1109 | 62% |
| Fr–Hg | 3.848 | 1 | 0.0042 | 0.0135 | 0.0264 | 0.0395 | 0.0591 | 0.0787 | 56% |
| Fr–Hg | 3.880 | 1 | 0.0047 | 0.0161 | 0.0316 | 0.0472 | 0.0708 | 0.0943 | 50% |
| Fr–Hg | 3.963 | 1 | 0.0053 | 0.0187 | 0.0369 | 0.0552 | 0.0827 | 0.1103 | 41% |
| Fr–Hg | 3.975 | 1 | 0.0051 | 0.0177 | 0.0347 | 0.0520 | 0.0778 | 0.1037 | 44% |
| Fr–Hg | 3.989 | 1 | 0.0067 | 0.0253 | 0.0500 | 0.0748 | 0.1121 | 0.1494 | 35% |
| Fr–Hg | 4.006 | 1 | 0.0064 | 0.0239 | 0.0473 | 0.0707 | 0.1060 | 0.1413 | 37% |
| Fr–Hg | 4.042 | 1 | 0.0060 | 0.0222 | 0.0438 | 0.0655 | 0.0982 | 0.1309 | 31% |
| Fr–Hg | 4.055 | 1 | 0.0061 | 0.0228 | 0.0450 | 0.0673 | 0.1008 | 0.1344 | 30% |

Where a shell is narrow, a measurement sees its thermal σ² and the static variance of its lengths added together. By kind, and split at any gap of over 0.2 Å, these are:

| Pair | Contacts in the primitive cell | Mean length (Å) | Static variance (Å²) | Thermal σ² at 20 K (Å²) | At 300 K | Range of lengths (Å) | Range of σ² at 300 K |
| --- | --- | --- | --- | --- | --- | --- | --- |
| Hg–Hg | 1 | 2.885 | 0.0000 | 0.0020 | 0.0104 | 2.885 to 2.885 | 0.0104 to 0.0104 |
| Fr–Hg | 12 | 3.916 | 0.0091 | 0.0053 | 0.0547 | 3.775 to 4.055 | 0.0370 to 0.0748 |

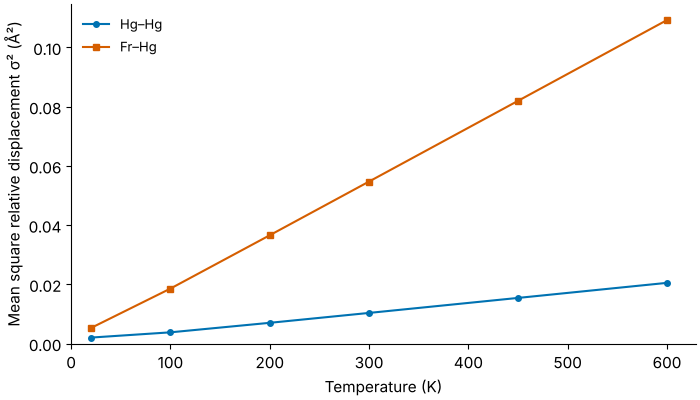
The mean σ² of each kind of near contact in S555. A stiff bond has a small value that rises slowly.

#### Pair distribution

Every pair within 13.5 Å adds a Gaussian of variance σ² at its distance. With ρᵢⱼ(r) the pairs of two elements per Å and per atom, each counted from both of its atoms, ρ the atoms per Å³ and w an element's weight, G(r) = Σ wᵢ·wⱼ·ρᵢⱼ(r)/(⟨w⟩²·r) − 4πr·ρ. Here ρ = 1/99.584. For X-rays w is taken as the atomic number. At 300 K, in 1/Å²:

| r (Å) | X-rays |
| --- | --- |
| 1.20 | −0.15 |
| 1.30 | −0.16 |
| 1.40 | −0.18 |
| 1.50 | −0.19 |
| 1.60 | −0.20 |
| 1.70 | −0.21 |
| 1.80 | −0.23 |
| 1.90 | −0.24 |
| 2.00 | −0.25 |
| 2.10 | −0.26 |
| 2.20 | −0.28 |
| 2.30 | −0.29 |
| 2.40 | −0.30 |
| 2.50 | −0.32 |
| 2.60 | −0.32 |
| 2.70 | −0.30 |
| 2.80 | −0.21 |
| 2.90 | −0.17 |
| 3.00 | −0.28 |
| 3.10 | −0.37 |
| 3.20 | −0.39 |
| 3.30 | −0.38 |
| 3.40 | −0.33 |
| 3.50 | −0.23 |
| 3.60 | −0.06 |
| 3.70 | 0.13 |
| 3.80 | 0.26 |
| 3.90 | 0.28 |
| 4.00 | 0.18 |
| 4.10 | 0.02 |
| 4.20 | −0.15 |
| 4.30 | −0.27 |
| 4.40 | −0.32 |
| 4.50 | −0.29 |
| 4.60 | −0.21 |
| 4.70 | −0.08 |
| 4.80 | 0.07 |
| 4.90 | 0.21 |
| 5.00 | 0.33 |
| 5.10 | 0.42 |
| 5.20 | 0.50 |
| 5.30 | 0.58 |
| 5.40 | 0.65 |
| 5.50 | 0.71 |
| 5.60 | 0.73 |
| 5.70 | 0.67 |
| 5.80 | 0.49 |
| 5.90 | 0.26 |
| 6.00 | 0.09 |
| 6.10 | 0.06 |
| 6.20 | 0.20 |
| 6.30 | 0.34 |
| 6.40 | 0.25 |
| 6.50 | −0.03 |
| 6.60 | −0.28 |
| 6.70 | −0.40 |
| 6.80 | −0.41 |
| 6.90 | −0.36 |
| 7.00 | −0.31 |
| 7.10 | −0.28 |
| 7.20 | −0.28 |
| 7.30 | −0.30 |
| 7.40 | −0.31 |
| 7.50 | −0.33 |
| 7.60 | −0.35 |
| 7.70 | −0.36 |
| 7.80 | −0.36 |
| 7.90 | −0.35 |
| 8.00 | −0.33 |

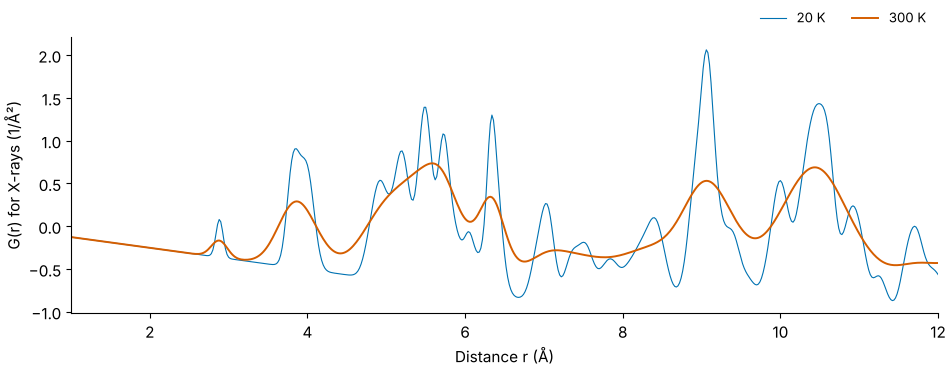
The reduced pair distribution function of S555 at 20 and 300 K, weighted for X-rays. The peaks' widths come from harmonic vibration alone, with no instrument's blur.

#### Kinetic energies and isotopes

An atom's kinetic energy K is half of its share of every mode's energy, and its mean force constant is its mass times its mean square angular frequency. K exceeds the classical 3kT/2 by an amount that, when hot, goes as the force constant over the mass, so among one element's sites the stiffest draws the heavy isotopes most. Modes too soft to count elsewhere are given their classical energy here. For a nominal isotope one unit heavier than the element's mean mass m, whether or not it has one, ln β = (K/kT − 3/2)/(m + 1), to first order in the mass. For the first site below at 300 K that is (38.919/25.852 − 1.5)/(200.59 + 1) = 0.03×10⁻³. Between two phases at equilibrium the difference of their 1000 ln β is the vibrational part of the fractionation, per thousand. In the heaviest elements the nucleus's size matters more.

| Element | Atoms | Nearest neighbour (Å) | K at 20 K (meV) | K at 300 K | K at 600 K | Force constant (N/m) | 1000 ln β at 300 K | At 600 K |
| --- | --- | --- | --- | --- | --- | --- | --- | --- |
| Hg | 1 | 2.885 | 4.197 | 38.919 | 77.627 | 22 | 0.03 | 0.01 |
| Hg | 1 | 2.885 | 4.387 | 38.935 | 77.635 | 25 | 0.03 | 0.01 |
| Fr | 1 | 4.006 | 4.521 | 38.936 | 77.635 | 28 | 0.03 | 0.01 |
| Fr | 1 | 4.907 | 5.031 | 38.989 | 77.662 | 37 | 0.04 | 0.01 |
| Fr | 1 | 4.886 | 4.985 | 38.988 | 77.661 | 37 | 0.04 | 0.01 |
| Fr | 1 | 5.213 | 4.086 | 38.897 | 77.615 | 21 | 0.02 | 0.01 |
| Fr | 1 | 3.775 | 3.847 | 38.876 | 77.605 | 17 | 0.02 | 0.00 |
| Fr | 1 | 3.848 | 4.387 | 38.925 | 77.630 | 26 | 0.03 | 0.01 |
| Fr | 1 | 3.880 | 4.244 | 38.914 | 77.624 | 24 | 0.02 | 0.01 |
| Fr | 1 | 3.989 | 4.469 | 38.931 | 77.633 | 27 | 0.03 | 0.01 |
| Fr | 1 | 3.783 | 3.739 | 38.867 | 77.600 | 16 | 0.02 | 0.00 |
| Fr | 1 | 5.221 | 3.996 | 38.889 | 77.611 | 20 | 0.02 | 0.00 |

### Limits

As a test, six supercells were drawn from the harmonic phonons' own distribution of displacements, with zero-point motion. This is the rms force that the harmonic constants miss in them, as a share of the whole, at the first of 100, 300 and 600 K where it passes 40%. A large share need not shift an element's mean frequency much.

| T (K) | All atoms of S555 | Hg | Fr |
| --- | --- | --- | --- |
| 100 | 64% | 29% | 80% |

The motion is harmonic, so the peaks are symmetric. These values have no error bar of their own. For these phonons DFT's structure of S555 was relaxed afresh in PET-MAD, which changed it by 15.4% in volume and up to 0.57 Å in an atom's place. The phonons are those of the result, which can differ from the search's structure too. With the force constants interpolated between the supercell's own wave vectors, S555 has imaginary modes down to 0.24i THz, which are left out of any sum that meets them. At q = (−2/19, 1/19, −5/19) in the primitive cell's reciprocal axes, interpolation gives 0.24i THz, and a supercell that holds that wave vector gives 0.22 THz. So that mode is an artefact of the interpolation. In S555 64% of the rms force at 100 K isn't harmonic, so its values at that temperature and above are rough. No neutron scattering length is tabulated for Fr in pymatgen, so no G(r) is given for neutrons.
